# Simulated properties of PoGeO3, polymorph S5

The nominal charges in PoGeO3 are Po +2, Ge +4 and O -2. A structure search gave the polymorphs and their orderings their names. PET-MAD and PET-OMat are open learned potentials, and are named wherever they're used. These logs supplement a report on the compound, whose other calculations supply the inputs that aren't derived here.

S5, an ordered state, as relaxed in r²SCAN+rVV10 with no U, in fractional coordinates:
P1; a 4.411, b 9.107, c 9.257, α 107.3, β 90.0, γ 90.0
Po 0.386 0.096 0.906
Po 0.886 0.906 0.588
Po 0.094 0.112 0.314
Po 0.594 0.890 0.178
Ge 0.981 0.553 0.659
Ge 0.256 0.566 0.356
Ge 0.481 0.449 0.833
Ge 0.756 0.437 0.136
O 0.666 0.245 0.083
O 0.174 0.466 0.488
O 0.166 0.758 0.410
O 0.287 0.280 0.826
O 0.674 0.536 0.003
O 0.731 0.409 0.678
O 0.231 0.593 0.814
O 0.150 0.462 0.169
O 0.787 0.722 0.666
O 0.650 0.541 0.323
O 0.312 0.952 0.676
O 0.812 0.050 0.818
Po has 4 O at 2.04–3.74 Å (uncounted ones from 2.65); Ge has 4 O at 1.71–1.77 Å.
By those neighbours, the Po polyhedra share corners and edges with one another and form sheets; the Ge polyhedra share corners with one another and form sheets. All the bonds between cations and anions together form a three-dimensional network.

A calculation below may use another cell or other axes, or relax the structure again.

## Thermal expansion and heat capacity of polymorph S5

The potential here is PET-MAD (pet-mad-s v1.6.0), an open one that learned r²SCAN and covers these elements. It has no spin–orbit coupling, and no bar covers that. Po is given a mass of 208.98, and the heat and damage of radioactive decay are left out.

A harmonic crystal doesn't expand. A real one does because its frequencies change with strain, so that straining it can lower the phonons' free energy at the cost of some elastic energy. Two routes are taken. The first expands to first order about the static structure, which gives every direction. The second finds the least of the free energy over several volumes, which also gives the bulk modulus against temperature, but it keeps the static shape of the cell at each volume. Neither includes the change of frequency that the phonons' own amplitudes bring.

### Polymorph S5

The structure (P2_1, 20 atoms) was taken from DFT and relaxed again in PET-MAD, since phonons need a structure at rest in the forces that are used. Its volume went from 17.746 to 18.244 Å³ per atom, a change of 2.8%, and the furthest that an atom moved within the cell was 0.236 Å. The conventional cell is then a = 9.186, b = 4.506 and c = 9.203 Å, with α = 90.0°, β = 106.7° and γ = 90.0°.

The force constants come from moving each of the 20 atoms of the primitive cell by ±0.02 Å along three axes, in a supercell of 300 atoms whose shortest repeat is 18.1 Å. On a mesh of 14×8×8 wave vectors, which avoids Γ, the frequencies reach 27.17 THz and average 10.39 THz. As interpolated, the lowest is imaginary, at 0.06i THz, and the 0.01% of the modes that are imaginary or under 0.1 THz are left out of every sum.

The softest interpolated modes were calculated again in supercells that hold their wave vectors, which are given in the conventional cell's reciprocal axes.

| q | Atoms in the supercell | Lowest mode as interpolated (THz) | Calculated directly (THz) |
| --- | --- | --- | --- |
| (−2/39, −1/39, 2/39) | 780 | 0.09i | 0.14 |

The mesh's modes are spread as follows, per atom of the crystal. Each mode is divided among the elements by their shares of its kinetic energy.

| Frequency (THz) | All | O | Ge | Po |
| --- | --- | --- | --- | --- |
| 0.00 to 0.91 | 0.1246 | 0.0047 | 0.0060 | 0.1138 |
| 0.91 to 1.81 | 0.2648 | 0.0386 | 0.0459 | 0.1803 |
| 1.81 to 2.72 | 0.1030 | 0.0268 | 0.0385 | 0.0377 |
| 2.72 to 3.62 | 0.1855 | 0.0539 | 0.0541 | 0.0775 |
| 3.62 to 4.53 | 0.2885 | 0.0954 | 0.0593 | 0.1337 |
| 4.53 to 5.43 | 0.1792 | 0.1155 | 0.0436 | 0.0202 |
| 5.43 to 6.34 | 0.1265 | 0.0869 | 0.0337 | 0.0059 |
| 6.34 to 7.25 | 0.1554 | 0.1135 | 0.0367 | 0.0052 |
| 7.25 to 8.15 | 0.1684 | 0.1326 | 0.0316 | 0.0042 |
| 8.15 to 9.06 | 0.0973 | 0.0482 | 0.0471 | 0.0020 |
| 9.06 to 9.96 | 0.1066 | 0.0643 | 0.0395 | 0.0028 |
| 9.96 to 10.87 | 0.0455 | 0.0360 | 0.0081 | 0.0015 |
| 10.87 to 11.77 | 0.0610 | 0.0505 | 0.0083 | 0.0022 |
| 11.77 to 12.68 | 0.0940 | 0.0819 | 0.0075 | 0.0046 |
| 12.68 to 13.59 | 0.0830 | 0.0712 | 0.0077 | 0.0041 |
| 13.59 to 14.49 | 0.0164 | 0.0156 | 0.0003 | 0.0005 |
| 15.40 to 16.30 | 0.1250 | 0.0988 | 0.0255 | 0.0006 |
| 16.30 to 17.21 | 0.0856 | 0.0649 | 0.0201 | 0.0006 |
| 17.21 to 18.11 | 0.1094 | 0.0919 | 0.0158 | 0.0017 |
| 18.11 to 19.02 | 0.0794 | 0.0588 | 0.0205 | 0.0001 |
| 19.02 to 19.93 | 0.0007 | 0.0005 | 0.0001 | 0.0000 |
| 22.64 to 23.55 | 0.1560 | 0.1370 | 0.0188 | 0.0003 |
| 23.55 to 24.46 | 0.1393 | 0.1227 | 0.0164 | 0.0002 |
| 24.46 to 25.36 | 0.0066 | 0.0058 | 0.0007 | 0.0000 |
| 25.36 to 26.27 | 0.0783 | 0.0715 | 0.0068 | 0.0001 |
| 26.27 to 27.17 | 0.1198 | 0.1122 | 0.0074 | 0.0001 |

#### Heat capacity and entropy

With x = hν/kT, a mode adds k·x²eˣ/(eˣ − 1)² to the heat capacity, k[x/(eˣ − 1) − ln(1 − e⁻ˣ)] to the entropy, and hν/2 + kT ln(1 − e⁻ˣ) to the free energy. These are averaged over the mesh, and given per atom. The mean square frequency is 173.70 THz², which corresponds to a Debye temperature of (h/k)·√(5⟨ν²⟩/3) = 817 K.

| T (K) | Free energy (meV) | Energy (meV) | Entropy (k) | Cv (k) | Cv (J/(g K)) |
| --- | --- | --- | --- | --- | --- |
| 0 | 64.46 | 64.46 | 0.0000 | 0.0000 | 0.0000 |
| 30 | 64.21 | 64.90 | 0.2674 | 0.3887 | 0.0490 |
| 40 | 63.92 | 65.30 | 0.3987 | 0.5310 | 0.0670 |
| 50 | 63.52 | 65.81 | 0.5323 | 0.6705 | 0.0846 |
| 75 | 62.01 | 67.61 | 0.8653 | 0.9830 | 0.1240 |
| 100 | 59.80 | 70.01 | 1.1841 | 1.2368 | 0.1560 |
| 125 | 56.93 | 72.90 | 1.4831 | 1.4448 | 0.1822 |
| 150 | 53.43 | 76.21 | 1.7625 | 1.6207 | 0.2044 |
| 200 | 44.72 | 83.83 | 2.2697 | 1.9062 | 0.2404 |
| 250 | 33.95 | 92.54 | 2.7198 | 2.1267 | 0.2682 |
| 300 | 21.35 | 102.09 | 3.1232 | 2.2970 | 0.2897 |
| 350 | 7.09 | 112.28 | 3.4876 | 2.4280 | 0.3062 |
| 400 | −8.66 | 122.97 | 3.8187 | 2.5291 | 0.3190 |
| 450 | −25.77 | 134.04 | 4.1213 | 2.6075 | 0.3289 |
| 500 | −44.14 | 145.41 | 4.3993 | 2.6691 | 0.3366 |
| 600 | −84.24 | 168.82 | 4.8944 | 2.7573 | 0.3478 |
| 700 | −128.30 | 192.85 | 5.3241 | 2.8154 | 0.3551 |
| 800 | −175.85 | 217.29 | 5.7028 | 2.8553 | 0.3601 |
| 900 | −226.47 | 242.03 | 6.0408 | 2.8838 | 0.3637 |
| 1000 | −279.87 | 266.97 | 6.3458 | 2.9047 | 0.3664 |

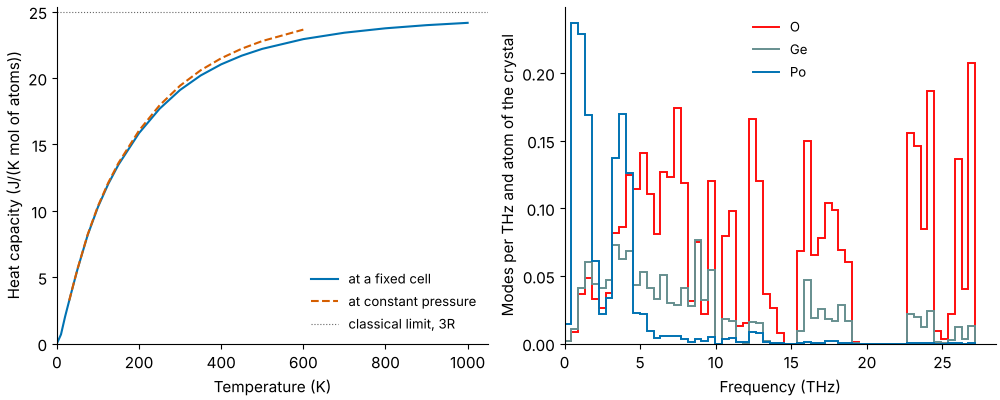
The lattice's heat capacity in S5 (left), and the density of the phonons from which it comes, divided among the elements by their shares of each mode's kinetic energy (right). The curve at constant pressure ends before the strain from warming passes 1.7% in the mean or 3% in one direction.

#### Stiffness

The cell was strained by ±0.6% in each of the six Voigt directions, with shears as engineering strains, and its atoms were relaxed each time. x, y and z are the Cartesian axes in which the conventional cell's unit vectors are a = (0.002, 1.000, 0.001), b = (1.000, −0.001, −0.001), c = (−0.002, −0.286, −0.958). Stresses are in GPa, and positive in tension.

| Strain | xx | yy | zz | yz | xz | xy | Energy (meV/atom) | Largest shift (Å) |
| --- | --- | --- | --- | --- | --- | --- | --- | --- |
| +xx | 0.238 | 0.062 | 0.095 | 0.036 | −0.003 | −0.003 | 0.082 | 0.019 |
| −xx | −0.248 | −0.063 | −0.108 | −0.037 | 0.003 | 0.001 | 0.084 | 0.018 |
| +yy | 0.060 | 0.281 | 0.124 | −0.009 | −0.006 | −0.003 | 0.095 | 0.021 |
| −yy | −0.065 | −0.276 | −0.136 | 0.005 | 0.003 | 0.002 | 0.095 | 0.017 |
| +zz | 0.059 | 0.136 | 0.198 | 0.023 | −0.037 | −0.045 | 0.061 | 0.106 |
| −zz | −0.108 | −0.141 | −0.331 | −0.001 | 0.004 | 0.001 | 0.118 | 0.017 |
| +yz | 0.034 | −0.008 | −0.010 | 0.148 | 0.002 | 0.001 | 0.051 | 0.028 |
| −yz | −0.038 | 0.006 | 0.008 | −0.150 | −0.001 | 0.000 | 0.051 | 0.024 |
| +xz | −0.004 | −0.005 | −0.001 | 0.005 | 0.181 | −0.030 | 0.062 | 0.022 |
| −xz | 0.002 | 0.006 | −0.006 | 0.003 | −0.182 | 0.029 | 0.062 | 0.021 |
| +xy | −0.006 | −0.003 | −0.001 | 0.000 | −0.029 | 0.125 | 0.043 | 0.010 |
| −xy | −0.002 | 0.004 | −0.004 | 0.001 | 0.030 | −0.126 | 0.043 | 0.010 |

Each column of the stiffness is the difference between two such stresses over 0.012. So C₁₁ = (0.238 − (−0.248))/0.012 = 40.5 GPa. Making the matrix symmetric and giving it the relaxed structure's symmetry changes no entry by more than 2.1 GPa.

| C (GPa) | xx | yy | zz | yz | xz | xy |
| --- | --- | --- | --- | --- | --- | --- |
| xx | 40.5 | 10.4 | 15.4 | 6.1 | −0.5 | −0.3 |
| yy | 10.4 | 46.4 | 22.3 | −1.1 | −0.8 | −0.5 |
| zz | 15.4 | 22.3 | 44.1 | 0.2 | −1.5 | −1.8 |
| yz | 6.1 | −1.1 | 0.2 | 24.8 | 0.2 | 0.0 |
| xz | −0.5 | −0.8 | −1.5 | 0.2 | 30.3 | −4.9 |
| xy | −0.3 | −0.5 | −1.8 | 0.0 | −4.9 | 21.0 |

Its least eigenvalue is 18.3 GPa, so it resists every strain. Its inverse is the compliance S, and one over the sum of S's upper left nine entries is the static bulk modulus under even pressure, 24.5 GPa.

#### Grüneisen parameters

The force constants were calculated again in each of the twelve strained cells. A mode with eigenvector e and angular frequency ω then has γᵢ = −⟨e|∂D/∂εᵢ|e⟩/(2ω²) = −∂ln ω/∂εᵢ, where D is the dynamical matrix, and its volume parameter is the mean of γ along x, y and z. The optical modes at Γ are these. Modes within 0.005 THz share their mean. No separate long-range electric term is added to the phonons, so the splitting of longitudinal from transverse optical modes is missing at Γ and rough near it.

| Mode | THz | Mostly | γ xx | γ yy | γ zz | γ volume |
| --- | --- | --- | --- | --- | --- | --- |
| 4 | 0.63 | Po 83% | 12.23 | 7.60 | 18.76 | 12.86 |
| 5 | 0.72 | Po 80% | 3.88 | −4.38 | −9.28 | −3.26 |
| 6 | 0.97 | Po 94% | 5.90 | −7.33 | −2.49 | −1.31 |
| 7 | 1.01 | Po 64% | 3.96 | 1.08 | 0.22 | 1.75 |
| 8 | 1.51 | Po 61% | 1.74 | 3.03 | 0.64 | 1.81 |
| 9 | 1.61 | Po 53% | 3.16 | 0.01 | 0.06 | 1.08 |
| 10 | 2.52 | Ge 47% | 0.71 | −0.38 | 0.81 | 0.38 |
| 11 | 3.08 | Po 43% | 1.37 | 0.42 | 1.67 | 1.16 |
| 12 | 3.14 | Po 79% | −0.37 | 0.09 | −0.08 | −0.12 |
| 13 | 3.34 | Po 100% | 1.82 | −0.04 | −0.37 | 0.47 |
| 14 | 3.61 | O 53% | 2.07 | −0.09 | 0.45 | 0.81 |
| 15 | 4.04 | Po 35% | −0.47 | −0.12 | −0.05 | −0.21 |
| 16 | 4.09 | Po 63% | 0.83 | 0.49 | 0.48 | 0.60 |
| 17 | 4.16 | Po 82% | 1.09 | 0.53 | 0.05 | 0.55 |
| 18 | 4.29 | O 47% | 0.22 | −0.65 | 0.18 | −0.08 |
| 19 | 4.33 | Ge 56% | 1.09 | 0.60 | −0.36 | 0.44 |
| 20 | 4.62 | O 77% | 0.27 | −1.05 | −0.15 | −0.31 |
| 21 | 4.95 | O 84% | 2.23 | −0.48 | 1.91 | 1.22 |
| 22 | 5.31 | O 66% | −0.05 | 0.19 | 0.28 | 0.14 |
| 23 | 5.43 | O 78% | 0.79 | 0.70 | −0.15 | 0.45 |
| 24 | 5.76 | O 75% | 0.11 | 1.12 | 0.13 | 0.45 |
| 25 | 6.12 | O 66% | 0.72 | 0.15 | 0.37 | 0.41 |
| 26 | 6.21 | O 73% | 1.24 | 0.10 | 0.53 | 0.62 |
| 27 | 6.70 | O 56% | −0.29 | −0.21 | −0.42 | −0.30 |
| 28 | 6.85 | O 98% | −0.81 | 0.22 | 1.22 | 0.21 |
| 29 | 7.07 | O 69% | 0.77 | 0.32 | 0.13 | 0.41 |
| 30 | 7.46 | O 87% | 0.89 | −0.11 | 0.63 | 0.47 |
| 31 | 7.49 | O 62% | 0.08 | −0.20 | 0.03 | −0.03 |
| 32 | 8.03 | O 88% | 0.40 | 0.46 | 0.06 | 0.30 |
| 33 | 8.49 | O 50% | 0.29 | 0.06 | 0.17 | 0.17 |
| 34 | 9.17 | Ge 67% | −0.64 | 0.16 | 0.52 | 0.01 |
| 35 | 9.35 | Ge 63% | 0.67 | −0.26 | −0.02 | 0.13 |
| 36 | 9.85 | O 76% | 0.54 | −0.15 | 0.35 | 0.24 |
| 37 | 10.89 | O 81% | −0.09 | 0.00 | 0.04 | −0.02 |
| 38 | 11.10 | O 84% | 0.16 | −0.10 | 0.14 | 0.07 |
| 39 | 11.41 | O 84% | −0.12 | 0.26 | 0.19 | 0.11 |
| 40 | 12.41 | O 85% | −0.07 | 0.21 | −0.16 | −0.01 |
| 41 | 12.70 | O 77% | −0.05 | 0.47 | −0.18 | 0.08 |
| 42 | 13.91 | O 95% | 1.46 | 0.43 | 0.81 | 0.90 |
| 43 | 15.45 | O 99% | 0.66 | 0.30 | 0.92 | 0.63 |
| 44 | 15.69 | O 83% | 0.60 | 0.30 | 0.66 | 0.52 |
| 45 | 16.13 | O 68% | 0.52 | 0.31 | 0.56 | 0.46 |
| 46 | 16.18 | O 81% | 0.92 | 0.26 | 0.75 | 0.64 |
| 47 | 16.98 | O 67% | 0.62 | 0.23 | 0.62 | 0.49 |
| 48 | 17.28 | O 94% | 0.54 | −0.06 | 0.20 | 0.23 |
| 49 | 18.38 | O 70% | 0.67 | 0.28 | 0.49 | 0.48 |
| 50 | 18.91 | O 78% | 0.80 | 0.07 | 0.56 | 0.48 |
| 51 | 22.79 | O 89% | 0.20 | 0.43 | 0.25 | 0.29 |
| 52 | 23.21 | O 90% | −0.15 | 0.23 | 0.25 | 0.11 |
| 53 | 23.31 | O 89% | −0.10 | 0.17 | 0.20 | 0.09 |
| 54 | 23.45 | O 87% | 0.21 | 0.21 | 0.25 | 0.22 |
| 55 | 24.31 | O 89% | −0.25 | 0.05 | 0.03 | −0.06 |
| 56 | 24.47 | O 89% | 0.05 | −0.11 | 0.15 | 0.03 |
| 57 | 25.31 | O 88% | 0.22 | 0.11 | 0.24 | 0.19 |
| 58 | 26.41 | O 93% | −0.21 | −0.09 | −0.09 | −0.13 |
| 59 | 26.94 | O 96% | −0.14 | −0.12 | 0.01 | −0.08 |
| 60 | 27.05 | O 91% | 0.05 | −0.15 | 0.31 | 0.07 |

Over the whole mesh, with the branches numbered by frequency at each wave vector:

| Branch | Range (THz) | Mean γ | Its standard deviation | Heat capacity at 300 K (k) | Mostly |
| --- | --- | --- | --- | --- | --- |
| 1 | 0.06i to 0.66 | 5.40 | 2.83 | 0.995 | Po 96% |
| 2 | 0.15 to 0.77 | −2.97 | 3.21 | 0.999 | Po 94% |
| 3 | 0.34 to 1.33 | 1.18 | 1.16 | 0.998 | Po 72% |
| 4 | 0.64 to 1.42 | 1.41 | 1.52 | 0.997 | Po 80% |
| 5 | 0.73 to 1.72 | 1.05 | 1.03 | 0.997 | Po 75% |
| 6 | 0.96 to 1.81 | 0.81 | 0.87 | 0.996 | Po 69% |
| 7 | 1.04 to 1.89 | 0.74 | 0.49 | 0.995 | Po 66% |
| 8 | 1.34 to 2.06 | 0.85 | 0.49 | 0.994 | Po 56% |
| 9 | 1.50 to 2.79 | 0.45 | 0.39 | 0.991 | Ge 40% |
| 10 | 1.90 to 2.97 | 0.21 | 0.32 | 0.987 | Ge 44% |
| 11 | 2.79 to 3.41 | 0.51 | 0.22 | 0.980 | Ge 39% |
| 12 | 3.06 to 3.44 | 0.42 | 0.22 | 0.978 | Po 42% |
| 13 | 3.25 to 3.71 | 0.51 | 0.25 | 0.975 | Po 49% |
| 14 | 3.35 to 3.73 | 0.41 | 0.13 | 0.973 | Po 68% |
| 15 | 3.56 to 4.05 | 0.26 | 0.20 | 0.970 | Po 46% |
| 16 | 3.75 to 4.14 | 0.29 | 0.24 | 0.968 | Po 54% |
| 17 | 3.93 to 4.18 | 0.39 | 0.22 | 0.965 | Po 54% |
| 18 | 4.01 to 4.29 | 0.43 | 0.21 | 0.964 | Po 41% |
| 19 | 4.21 to 4.63 | 0.40 | 0.21 | 0.960 | O 43% |
| 20 | 4.26 to 4.88 | 0.23 | 0.18 | 0.956 | O 58% |
| 21 | 4.58 to 5.25 | 0.56 | 0.23 | 0.950 | O 66% |
| 22 | 4.87 to 5.36 | 0.41 | 0.31 | 0.946 | O 62% |
| 23 | 5.09 to 5.60 | 0.24 | 0.25 | 0.942 | O 69% |
| 24 | 5.24 to 5.87 | 0.08 | 0.21 | 0.935 | O 67% |
| 25 | 5.66 to 6.16 | 0.26 | 0.18 | 0.928 | O 70% |
| 26 | 5.85 to 6.62 | 0.21 | 0.14 | 0.919 | O 65% |
| 27 | 6.47 to 6.80 | 0.14 | 0.10 | 0.910 | O 71% |
| 28 | 6.70 to 7.09 | 0.17 | 0.12 | 0.905 | O 76% |
| 29 | 6.85 to 7.62 | 0.27 | 0.11 | 0.896 | O 82% |
| 30 | 7.12 to 7.67 | 0.37 | 0.12 | 0.890 | O 84% |
| 31 | 7.52 to 8.05 | 0.38 | 0.15 | 0.882 | O 77% |
| 32 | 7.61 to 8.26 | 0.26 | 0.07 | 0.874 | O 72% |
| 33 | 8.48 to 8.81 | 0.18 | 0.07 | 0.855 | O 50% |
| 34 | 8.70 to 9.15 | 0.13 | 0.07 | 0.845 | Ge 51% |
| 35 | 9.29 to 9.69 | 0.09 | 0.03 | 0.827 | O 49% |
| 36 | 9.67 to 9.94 | 0.15 | 0.04 | 0.818 | O 74% |
| 37 | 10.42 to 11.09 | 0.14 | 0.09 | 0.786 | O 79% |
| 38 | 10.88 to 11.34 | 0.04 | 0.04 | 0.774 | O 83% |
| 39 | 11.47 to 12.42 | 0.45 | 0.17 | 0.736 | O 87% |
| 40 | 12.34 to 12.60 | 0.41 | 0.33 | 0.726 | O 86% |
| 41 | 12.67 to 12.98 | 0.34 | 0.18 | 0.712 | O 83% |
| 42 | 13.03 to 14.11 | 0.64 | 0.20 | 0.690 | O 91% |
| 43 | 15.42 to 16.14 | 0.51 | 0.05 | 0.600 | O 82% |
| 44 | 15.67 to 16.19 | 0.48 | 0.04 | 0.595 | O 77% |
| 45 | 15.94 to 17.09 | 0.48 | 0.10 | 0.578 | O 78% |
| 46 | 16.22 to 17.29 | 0.41 | 0.12 | 0.566 | O 78% |
| 47 | 16.74 to 17.64 | 0.45 | 0.11 | 0.549 | O 76% |
| 48 | 17.30 to 18.01 | 0.27 | 0.09 | 0.533 | O 90% |
| 49 | 17.92 to 18.50 | 0.46 | 0.05 | 0.516 | O 73% |
| 50 | 18.28 to 19.06 | 0.49 | 0.01 | 0.499 | O 77% |
| 51 | 22.75 to 23.06 | 0.28 | 0.02 | 0.364 | O 88% |
| 52 | 22.90 to 23.22 | 0.25 | 0.04 | 0.358 | O 88% |
| 53 | 23.27 to 23.58 | 0.09 | 0.06 | 0.347 | O 88% |
| 54 | 23.46 to 24.15 | 0.14 | 0.04 | 0.339 | O 87% |
| 55 | 23.92 to 24.30 | 0.07 | 0.06 | 0.327 | O 88% |
| 56 | 24.22 to 24.51 | 0.02 | 0.04 | 0.321 | O 89% |
| 57 | 25.16 to 26.13 | −0.04 | 0.08 | 0.282 | O 91% |
| 58 | 25.98 to 26.43 | −0.10 | 0.03 | 0.274 | O 92% |
| 59 | 26.91 to 27.09 | −0.06 | 0.03 | 0.255 | O 95% |
| 60 | 26.99 to 27.17 | 0.06 | 0.03 | 0.253 | O 93% |

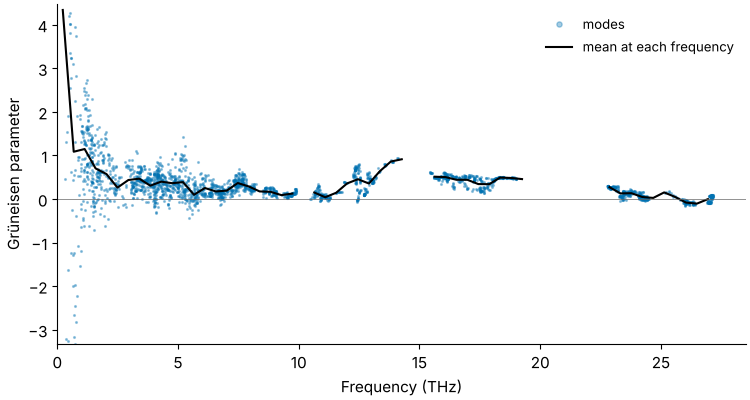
The volume Grüneisen parameters of 2,500 modes of S5 picked at random from the mesh, of which 41 lie outside the plot. A positive one softens as the crystal swells. Modes with a negative one hold 9.4% of the heat capacity at 300 K.

#### Expansion to first order

Warming at a fixed cell builds up a thermal pressure, positive in compression, whose slope with temperature is Σ c·γᵢ/V over the modes, where c is a mode's heat capacity. Letting the cell yield turns that into α = S·Σ c·γ/V. At 300 K, Cv = 2.2970 k per atom and V = 18.244 Å³ per atom, so Cv/V = 1.7383 MPa/K.

| Direction | γ, weighted by heat capacity | Thermal pressure's slope (MPa/K) | α (10⁻⁶/K) |
| --- | --- | --- | --- |
| xx | 1.034 | 1.798 | 48.55 |
| yy | −0.072 | −0.125 | −16.49 |
| zz | 0.349 | 0.606 | 6.06 |
| yz | −0.008 | −0.014 | −13.26 |
| xz | 0.175 | 0.305 | 12.55 |
| xy | 0.084 | 0.146 | 10.83 |

The first three add up to a volume coefficient of 38.1×10⁻⁶/K, and the shears are engineering strains. The tensor's principal values are −19.0, 7.4, 49.8×10⁻⁶/K. Zero-point motion alone swells the static cell by 0.61% in volume. The heat capacity at constant pressure adds T·V·α·C·α, which is 0.0391 k per atom at 300 K.

| T (K) | γ = αBV/Cv | α along a (10⁻⁶/K) | along b | along c | α volume | Volume over the static one (%) | Cp (J/(K mol of atoms)) |
| --- | --- | --- | --- | --- | --- | --- | --- |
| 30 | 1.286 | −11.46 | 25.61 | −0.74 | 15.46 | 0.630 | 3.241 |
| 40 | 1.110 | −12.52 | 29.45 | −1.01 | 18.24 | 0.647 | 4.431 |
| 50 | 0.988 | −13.20 | 32.32 | −1.17 | 20.48 | 0.666 | 5.599 |
| 75 | 0.810 | −14.22 | 37.08 | −1.27 | 24.62 | 0.723 | 8.219 |
| 100 | 0.719 | −14.85 | 40.02 | −1.18 | 27.51 | 0.788 | 10.355 |
| 125 | 0.666 | −15.29 | 42.11 | −1.01 | 29.76 | 0.860 | 12.113 |
| 150 | 0.631 | −15.60 | 43.72 | −0.81 | 31.63 | 0.937 | 13.605 |
| 200 | 0.586 | −16.03 | 46.04 | −0.33 | 34.56 | 1.102 | 16.042 |
| 250 | 0.557 | −16.30 | 47.54 | 0.17 | 36.64 | 1.281 | 17.941 |
| 300 | 0.537 | −16.49 | 48.52 | 0.61 | 38.12 | 1.468 | 19.423 |
| 350 | 0.522 | −16.62 | 49.18 | 0.99 | 39.18 | 1.661 | 20.579 |
| 400 | 0.511 | −16.72 | 49.63 | 1.29 | 39.94 | 1.859 | 21.485 |
| 450 | 0.502 | −16.79 | 49.95 | 1.53 | 40.51 | 2.060 | 22.203 |
| 500 | 0.496 | −16.85 | 50.19 | 1.73 | 40.94 | 2.264 | 22.781 |
| 600 | 0.487 | −16.93 | 50.50 | 2.01 | 41.54 | 2.677 | 23.643 |

Under 30 K the mesh is too coarse for the few modes that count. By 700 K the strain from warming has passed 1.7% in the mean or 3% in one direction, and a theory of first order gives no value.

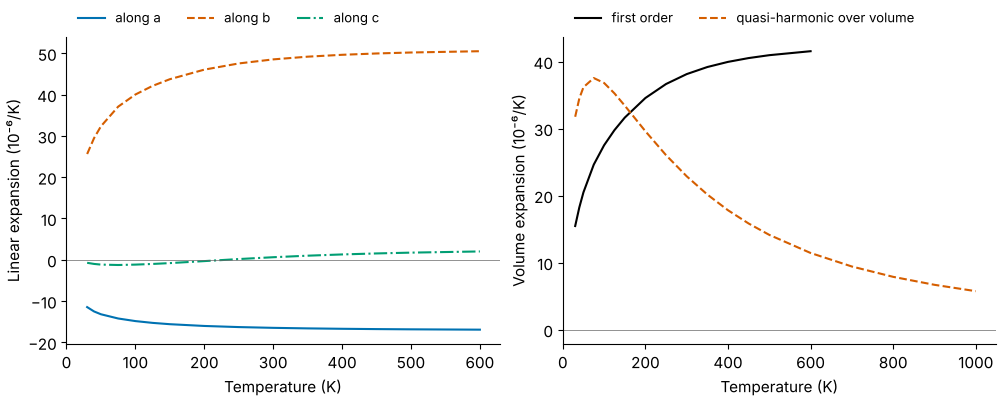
The coefficients of thermal expansion of S5, along the conventional cell's axes to first order (left) and of its volume (right). The first-order curves end before the strain from warming passes 1.7% in the mean or 3% in one direction. The quasi-harmonic curve ends where its least free energy leaves the volumes in the fit, or at 1,000 K.

#### The quasi-harmonic approximation over volume

At each of these volumes the cell's shape and the atoms were relaxed in the static potential, and the phonons were calculated again. Energies are in meV per atom, the static one being measured from the static minimum.

| Change (%) | Volume (Å³/atom) | Static energy | Static pressure (GPa) | Lowest mode (THz) | Mean (THz) | Phonons' free energy at 0 K | 300 K | 600 K | 900 K | In the fit |
| --- | --- | --- | --- | --- | --- | --- | --- | --- | --- | --- |
| 0.0 | 18.244 | 0.00 | 0.000 | 0.06i | 10.391 | 64.46 | 21.35 | −84.24 | −226.47 | yes |
| 1.0 | 18.426 | 0.14 | −0.243 | 0.09i | 10.359 | 64.26 | 20.62 | −85.61 | −228.51 | yes |
| 2.0 | 18.609 | 0.47 | −0.431 | 0.09i | 10.332 | 64.10 | 20.22 | −86.33 | −229.56 | yes |
| 3.5 | 18.882 | 1.45 | −0.716 | 0.09i | 10.299 | 63.89 | 19.96 | −86.77 | −230.19 | yes |
| 5.0 | 19.156 | 2.91 | −0.994 | 0.06i | 10.279 | 63.76 | 20.19 | −86.23 | −229.37 | yes |
| 7.0 | 19.521 | 5.55 | −1.289 | 0.11i | 10.232 | 63.47 | 19.02 | −88.46 | −232.66 | no |
| 9.5 | 19.977 | 9.48 | −1.405 | 0.39i | 10.186 | 63.19 | 18.42 | −89.54 | −234.23 | no |

The scan's 2 volumes below the static one aren't shown, and the fit uses none of them.

Modes that are imaginary or under 0.1 THz are left out of the sums, and take their entropy with them. So the fit uses the longest run of volumes round the static one in which a real lowest mode keeps a third of its frequency, the share that is left out changes by under 0.05%, the cell relaxed, and the results lie on smooth curves.

The static energy is fitted by a third-order Birch–Murnaghan curve, which gives the calculated pressures within 0.04 GPa, and the phonons' free energy by a parabola, which misses it at 300 K by at most 0.035 meV per atom. Their sum F is least at the equilibrium volume. There B = V·∂²F/∂V², α = (∂s/∂V)/B with s the entropy, and Cp = Cv + T·V·B·α².

| T (K) | Volume (Å³/atom) | B (GPa) | α volume (10⁻⁶/K) | The same to first order | Cp (J/(K mol of atoms)) |
| --- | --- | --- | --- | --- | --- |
| 0 | 18.3887 | 23.2 | 0.0 | 0.0 | 0.000 |
| 50 | 18.4120 | 25.1 | 36.2 | 20.5 | 5.632 |
| 75 | 18.4291 | 26.5 | 37.5 | 24.6 | 8.243 |
| 100 | 18.4464 | 28.0 | 36.8 | 27.5 | 10.364 |
| 125 | 18.4631 | 29.5 | 35.3 | 29.8 | 12.104 |
| 150 | 18.4788 | 31.1 | 33.4 | 31.6 | 13.573 |
| 200 | 18.5080 | 34.2 | 29.6 | 34.6 | 15.956 |
| 250 | 18.5338 | 37.3 | 26.0 | 36.6 | 17.790 |
| 300 | 18.5564 | 40.5 | 22.9 | 38.1 | 19.202 |
| 350 | 18.5762 | 43.7 | 20.2 | 39.2 | 20.285 |
| 400 | 18.5940 | 46.9 | 17.8 | 39.9 | 21.118 |
| 450 | 18.6095 | 50.1 | 15.8 | 40.5 | 21.764 |
| 500 | 18.6234 | 53.4 | 14.1 | 40.9 | 22.270 |
| 600 | 18.6471 | 59.8 | 11.4 | 41.5 | 22.991 |
| 700 | 18.6665 | 66.3 | 9.4 | none | 23.464 |
| 800 | 18.6827 | 72.7 | 7.9 | none | 23.788 |
| 900 | 18.6962 | 79.2 | 6.7 | none | 24.018 |
| 1000 | 18.7078 | 85.7 | 5.7 | none | 24.187 |

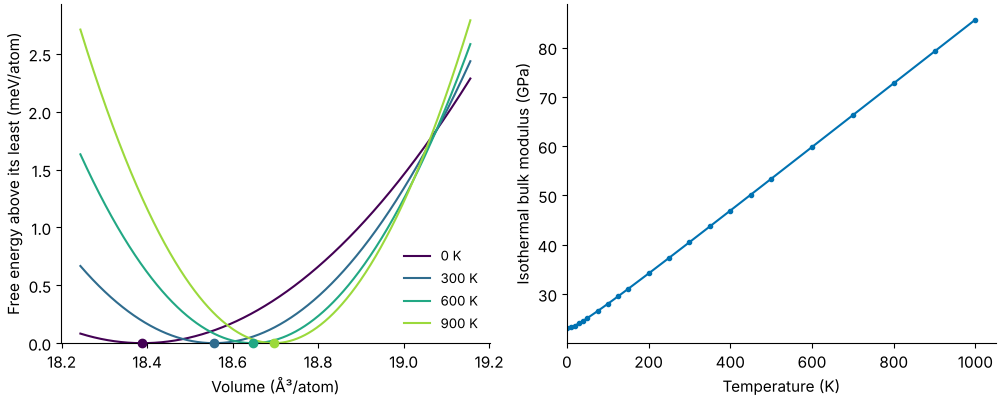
The fitted quasi-harmonic free energy of S5 against volume, each curve measured from its own lowest value, with a dot on each minimum that lies inside the range (left). The bulk modulus is the curvature at the minimum (right). Volumes below the static one aren't shown.

#### Error bars

A repeat of S5 in a supercell of 160 atoms had 0.37% of its interpolated modes imaginary beyond 0.3i THz, so it gives no value, and the results are sensitive to those settings.

The potential was tested against r²SCAN+rVV10 in a cell of 20 atoms of S5, at rest and with every atom moved at random by about 0.06 Å along each axis, one way and then the opposite way. The part of the forces that changes sign is harmonic, and the part that keeps its sign is anharmonic.

| Part | DFT's rms force (eV/Å) | The potential's over DFT's, by least squares | Rms miss |
| --- | --- | --- | --- |
| Harmonic | 2.2754 | 0.97 | 5% |
| Anharmonic | 0.8049 | 0.96 | 5% |

Scaling each set of constants to match DFT gives a further row. The expansion goes as the cubic constants over the square of the harmonic ones, γ as their plain ratio, B as the harmonic ones, and the entropy as −1.5R times their logarithm.

| Value | Source | Arithmetic | Change |
| --- | --- | --- | --- |
| Volume expansion, first order (10⁻⁶/K) | the two theories | 22.88 − 38.12 | −15.24 |
| Volume expansion, first order (10⁻⁶/K) | the potential against DFT | 38.12 × (0.97²/0.96 − 1) | −0.76 |
| Volume expansion, quasi-harmonic over volume (10⁻⁶/K) | the two theories | 38.12 − 22.88 | 15.24 |
| Volume expansion, quasi-harmonic over volume (10⁻⁶/K) | the potential against DFT | 22.88 × (0.97²/0.96 − 1) | −0.46 |
| Grüneisen parameter, αBV/Cv | the two theories | −15.24 × 0.0141, which is BV/Cv in 10⁶ K | −0.21 |
| Grüneisen parameter, αBV/Cv | the potential against DFT | 0.54 × (0.97/0.96 − 1) | 0.01 |
| Cp (J/(K mol of atoms)) | the expansion's bar | 2 × 15.26/76.13 × 0.33, which is Cp − Cv; 76.13 is the sum of the principal expansions without their signs | 0.13 |
| Vibrational entropy (J/(K mol of atoms)) | the potential against DFT | 1.5R × ln 0.97 | −0.38 |
| Static bulk modulus (GPa) | the potential against DFT | 24.47 × (1/0.97 − 1) | 0.76 |
| Bulk modulus, quasi-harmonic over volume (GPa) | the potential against DFT | 40.51 × (1/0.97 − 1) | 1.25 |

A value's bar is the root of the sum of the squares of its changes, and at least one in the last place that is printed.

### The polymorph's values

| At 300 K | Value | Error bar | The bar covers |
| --- | --- | --- | --- |
| Volume expansion, first order (10⁻⁶/K) | 38.1 | ±15.3 | the two theories; the potential against DFT |
| Volume expansion, quasi-harmonic over volume (10⁻⁶/K) | 22.9 | ±15.2 | the two theories; the potential against DFT |
| Grüneisen parameter, αBV/Cv | 0.54 | ±0.21 | the two theories; the potential against DFT |
| Cp (J/(K mol of atoms)) | 19.42 | ±0.13 | the expansion's bar |
| Vibrational entropy (J/(K mol of atoms)) | 25.97 | ±0.38 | the potential against DFT |
| Static bulk modulus (GPa) | 24.5 | ±0.8 | the potential against DFT |
| Bulk modulus, quasi-harmonic over volume (GPa) | 40.5 | ±1.2 | the potential against DFT |
| Cp (J/(g K)) | 0.295 | ±0.002 | the expansion's bar |
| Debye temperature of the hot limit, from the mean square frequency (K) | 817 | not calculated | nothing |

The linear expansion of S5 at 300 K, to first order and in 10⁻⁶/K, is:

| Run | Along a | Along b | Along c | Least principal value | Middle | Greatest |
| --- | --- | --- | --- | --- | --- | --- |
| Main | −16.5 | 48.5 | 0.6 | −19.0 | 7.4 | 49.8 |

No bar covers anharmonicity beyond the quasi-harmonic level or the functional's error. The test against DFT enters only as overall ratios of the forces in a fixed cell, and strains nothing, so the potential's error can be far over these bars, most of all in the bulk modulus. A repeat of S5 in a supercell of 160 atoms had 0.37% of its interpolated modes imaginary beyond 0.3i THz, so it gives no value, and the results are sensitive to those settings. As relaxed in the potential, S5 has only the symmetry P1 within the tolerance used, so tensors' entries that DFT's P2_1 forbids, and small differences between its equal sites, shouldn't be trusted. This potential isn't exactly invariant under rotation, so that need not be a real distortion. With the force constants interpolated between the supercell's own wave vectors, S5 has imaginary modes down to 0.09i THz, which are left out of any sum that meets them. At q = (−2/39, −1/39, 2/39) in the conventional cell's reciprocal axes, interpolation gives 0.09i THz, and a supercell that holds that wave vector gives 0.14 THz. So that mode is an artefact of the interpolation. No separate long-range electric term is added to the phonons, so the splitting of longitudinal from transverse optical modes is missing at Γ and rough near it. Values above room temperature assume that the phase survives.

The quasi-harmonic bulk modulus rises on warming here, which is suspect. The scan over volume keeps the shape of least static energy at each volume, and not that of least free energy. In another structure, where that was tested by freeing all six strains, it had left the expansion above 300 K too low. So the quasi-harmonic values are rough, most of all when hot.



## Thermal conductivity of the lattice of polymorph S5

The potential here is PET-MAD (pet-mad-s v1.6.0), an open one that learned r²SCAN and covers these elements. It has no spin–orbit coupling, and no bar covers that. Po is given a mass of 208.98, and the heat and damage of radioactive decay are left out.

Phonons carry heat in two ways. Each mode travels as a particle until it is scattered, which gives κ = Σ c·v·v·τ/V from its heat capacity c, group velocity v and lifetime τ. Where branches lie closer together than their widths, heat also passes between them like a wave. That second part, the coherence, comes from the terms of the Green–Kubo formula that join two different branches at one wave vector, each weighted by a Lorentzian of their difference in frequency with the sum of their widths. It is negligible in simple crystals, but its share grows with temperature, and it can dominate in large or soft cells. Both need the modes' widths, and so the cubic part of the energy.

### Polymorph S5

The structure (20 atoms in the primitive cell) is at rest in the potential, and its harmonic constants come from a supercell of 300 atoms.

#### How anharmonic it is

Six supercells were drawn at each temperature from the harmonic phonons' own distribution of displacements, with zero-point motion and without modes under 0.3 THz. The measure is the rms of the force that the harmonic constants miss, over the rms of the whole force. Perturbation theory is taken here to be rough where that passes 0.4.

| T (K) | All atoms | O | Ge | Po |
| --- | --- | --- | --- | --- |
| 100 | 0.186 | 0.179 | 0.191 | 0.207 |
| 300 | 0.241 | 0.236 | 0.229 | 0.308 |
| 600 | 0.327 | 0.337 | 0.292 | 0.380 |

#### Third-order force constants

Each atom of the primitive cell was moved by ±0.03 Å along each axis, together with each atom within 5.83 Å of it, in a supercell of 120 atoms. That took 33,912 supercells. From the force F on a third atom, Φ = −[F(+,+) − F(+,−) − F(−,+) + F(−,−)]/(4h²), where h is the step. The constants were kept for the 24,008 ordered sets of three atoms, the first in the primitive cell, that all lie within that range of one another. They should not depend on the order of the three, and averaging over the orders changed them by 0.21%. They should also sum to zero over any one atom, since moving the whole crystal costs nothing. The cut-off breaks that rule slightly, and restoring it changed them by 0.77%.

#### Widths

A mode decays into two others, or merges with one, at a rate given by the golden rule, and its width is that rate over 2π. The sum runs over a mesh of 396 wave vectors, of which 200 are distinct, with tetrahedra for the conservation of energy. Natural isotopes add a width that doesn't depend on temperature. Widths here are full widths in THz, and a lifetime is τ = 1/(2π × width). These are the optical modes at Γ. The rule fails for a mode that is wider than its frequency, and overstates the isotopes' width in a flat branch. No separate long-range electric term is added to the phonons, so the splitting of longitudinal from transverse optical modes is missing at Γ and rough near it.

| Mode | THz | Width at 100 K | 300 K | 600 K | From isotopes | Lifetime at 300 K (ps) |
| --- | --- | --- | --- | --- | --- | --- |
| 4 | 0.63 | 0.0807 | 0.2458 | 0.4926 | 0.0000 | 0.647 |
| 5 | 0.72 | 0.0758 | 0.2319 | 0.4648 | 0.0000 | 0.686 |
| 6 | 0.97 | 0.1175 | 0.3547 | 0.7099 | 0.0000 | 0.449 |
| 7 | 1.01 | 0.0657 | 0.1995 | 0.3998 | 0.0000 | 0.798 |
| 8 | 1.51 | 0.3361 | 1.0011 | overdamped | 0.0001 | 0.159 |
| 9 | 1.61 | 0.0458 | 0.1410 | 0.2831 | 0.0001 | 1.13 |
| 10 | 2.52 | 0.0305 | 0.0994 | 0.2016 | 0.0003 | 1.60 |
| 11 | 3.08 | 0.0286 | 0.0940 | 0.1909 | 0.0005 | 1.68 |
| 12 | 3.14 | 0.0184 | 0.0609 | 0.1245 | 0.0002 | 2.61 |
| 13 | 3.34 | 0.0108 | 0.0331 | 0.0665 | 0.0000 | 4.80 |
| 14 | 3.61 | 0.0616 | 0.2006 | 0.4064 | 0.0004 | 0.792 |
| 15 | 4.04 | 0.0194 | 0.0679 | 0.1393 | 0.0013 | 2.30 |
| 16 | 4.09 | 0.0216 | 0.0838 | 0.1780 | 0.0002 | 1.89 |
| 17 | 4.16 | 0.0171 | 0.0544 | 0.1102 | 0.0003 | 2.91 |
| 18 | 4.29 | 0.0328 | 0.1125 | 0.2312 | 0.0007 | 1.41 |
| 19 | 4.33 | 0.0181 | 0.0598 | 0.1214 | 0.0022 | 2.57 |
| 20 | 4.62 | 0.1110 | 0.3607 | 0.7328 | 0.0005 | 0.441 |
| 21 | 4.95 | 0.0783 | 0.2466 | 0.4986 | 0.0007 | 0.643 |
| 22 | 5.31 | 0.0328 | 0.1304 | 0.2804 | 0.0015 | 1.21 |
| 23 | 5.43 | 0.0610 | 0.2077 | 0.4259 | 0.0010 | 0.763 |
| 24 | 5.76 | 0.0516 | 0.1791 | 0.3693 | 0.0005 | 0.886 |
| 25 | 6.12 | 0.0341 | 0.1065 | 0.2169 | 0.0010 | 1.48 |
| 26 | 6.21 | 0.0614 | 0.2097 | 0.4341 | 0.0005 | 0.757 |
| 27 | 6.70 | 0.0515 | 0.1620 | 0.3314 | 0.0061 | 0.947 |
| 28 | 6.85 | 0.0402 | 0.1385 | 0.2862 | 0.0013 | 1.14 |
| 29 | 7.07 | 0.0529 | 0.1731 | 0.3556 | 0.0016 | 0.911 |
| 30 | 7.46 | 0.0497 | 0.1700 | 0.3558 | 0.0013 | 0.929 |
| 31 | 7.49 | 0.0357 | 0.1515 | 0.3290 | 0.0018 | 1.04 |
| 32 | 8.03 | 0.0516 | 0.1919 | 0.4016 | 0.0015 | 0.823 |
| 33 | 8.49 | 0.0372 | 0.1514 | 0.3316 | 0.0006 | 1.05 |
| 34 | 9.17 | 0.0524 | 0.1822 | 0.3875 | 0.0000 | 0.873 |
| 35 | 9.35 | 0.0804 | 0.2370 | 0.4781 | 0.0074 | 0.651 |
| 36 | 9.85 | 0.0580 | 0.2048 | 0.4518 | 0.0125 | 0.733 |
| 37 | 10.89 | 0.1873 | 0.4753 | 0.9482 | 0.0026 | 0.333 |
| 38 | 11.10 | 0.0864 | 0.2525 | 0.5183 | 0.0036 | 0.621 |
| 39 | 11.41 | 0.1905 | 0.5326 | 1.0756 | 0.0000 | 0.299 |
| 40 | 12.41 | 0.1556 | 0.3485 | 0.6777 | 0.0107 | 0.443 |
| 41 | 12.70 | 0.1464 | 0.3378 | 0.6723 | 0.0478 | 0.413 |
| 42 | 13.91 | 0.1079 | 0.2947 | 0.5911 | 0.0032 | 0.534 |
| 43 | 15.45 | 0.2287 | 0.5406 | 1.0536 | 0.0031 | 0.293 |
| 44 | 15.69 | 0.1269 | 0.2798 | 0.5459 | 0.0082 | 0.553 |
| 45 | 16.13 | 0.1511 | 0.3098 | 0.5953 | 0.0460 | 0.447 |
| 46 | 16.18 | 0.0780 | 0.1907 | 0.3810 | 0.0026 | 0.823 |
| 47 | 16.98 | 0.0988 | 0.2333 | 0.4693 | 0.0150 | 0.641 |
| 48 | 17.28 | 0.1494 | 0.3582 | 0.6972 | 0.0032 | 0.440 |
| 49 | 18.38 | 0.1333 | 0.2787 | 0.5347 | 0.0270 | 0.521 |
| 50 | 18.91 | 0.0658 | 0.1445 | 0.2808 | 0.0218 | 0.957 |
| 51 | 22.79 | 0.2060 | 0.3510 | 0.6359 | 0.0353 | 0.412 |
| 52 | 23.21 | 0.0838 | 0.1689 | 0.3183 | 0.0079 | 0.900 |
| 53 | 23.31 | 0.0790 | 0.1512 | 0.2807 | 0.0144 | 0.961 |
| 54 | 23.45 | 0.1299 | 0.2678 | 0.5035 | 0.0328 | 0.529 |
| 55 | 24.31 | 0.0901 | 0.1838 | 0.3456 | 0.0105 | 0.819 |
| 56 | 24.47 | 0.0958 | 0.2069 | 0.3943 | 0.0123 | 0.726 |
| 57 | 25.31 | 0.1042 | 0.2019 | 0.3719 | 0.0012 | 0.784 |
| 58 | 26.41 | 0.1335 | 0.2417 | 0.4363 | 0.0171 | 0.615 |
| 59 | 26.94 | 0.0638 | 0.1120 | 0.1996 | 0.0730 | 0.860 |
| 60 | 27.05 | 0.0530 | 0.0957 | 0.1716 | 0.1213 | 0.734 |

Over the whole mesh at 300 K, with the branches numbered by frequency and the means weighted by heat capacity:

| Branch | Mean THz | Heat capacity (kJ/(m³ K)) | Mean speed (km/s) | Mean width (THz) | Particle conductivity (mW/(m K)) |
| --- | --- | --- | --- | --- | --- |
| 1 | 0.54 | 37.7 | 0.382 | 0.1705 | 11.7 |
| 2 | 0.68 | 37.7 | 0.360 | 0.1658 | 6.3 |
| 3 | 0.99 | 37.7 | 0.815 | 0.1229 | 18.2 |
| 4 | 1.12 | 37.7 | 0.722 | 0.1618 | 11.2 |
| 5 | 1.25 | 37.7 | 0.692 | 0.2073 | 6.7 |
| 6 | 1.35 | 37.7 | 0.723 | 0.2198 | 8.3 |
| 7 | 1.52 | 37.7 | 0.861 | 0.2110 | 11.3 |
| 8 | 1.73 | 37.6 | 0.788 | 0.1958 | 9.7 |
| 9 | 2.07 | 37.5 | 1.254 | 0.1437 | 27.7 |
| 10 | 2.43 | 37.4 | 1.304 | 0.1041 | 41.5 |
| 11 | 3.07 | 37.1 | 0.703 | 0.1091 | 11.1 |
| 12 | 3.26 | 37.0 | 0.670 | 0.0942 | 12.2 |
| 13 | 3.44 | 36.9 | 0.650 | 0.0925 | 11.4 |
| 14 | 3.58 | 36.8 | 0.525 | 0.0797 | 10.2 |
| 15 | 3.80 | 36.7 | 0.599 | 0.0885 | 10.5 |
| 16 | 3.94 | 36.6 | 0.458 | 0.0887 | 5.7 |
| 17 | 4.08 | 36.5 | 0.423 | 0.1050 | 4.5 |
| 18 | 4.17 | 36.5 | 0.393 | 0.1240 | 3.1 |
| 19 | 4.36 | 36.3 | 0.524 | 0.1331 | 5.4 |
| 20 | 4.58 | 36.2 | 0.733 | 0.2106 | 6.5 |
| 21 | 4.89 | 36.0 | 0.783 | 0.1893 | 7.2 |
| 22 | 5.11 | 35.8 | 0.518 | 0.1714 | 3.9 |
| 23 | 5.31 | 35.6 | 0.613 | 0.1914 | 4.7 |
| 24 | 5.63 | 35.4 | 0.770 | 0.1792 | 8.6 |
| 25 | 5.93 | 35.1 | 0.753 | 0.1809 | 8.1 |
| 26 | 6.33 | 34.8 | 0.980 | 0.1644 | 14.5 |
| 27 | 6.69 | 34.4 | 0.537 | 0.1710 | 3.9 |
| 28 | 6.87 | 34.2 | 0.518 | 0.1609 | 3.7 |
| 29 | 7.22 | 33.9 | 0.722 | 0.1856 | 6.4 |
| 30 | 7.44 | 33.7 | 0.706 | 0.1943 | 5.9 |
| 31 | 7.73 | 33.4 | 0.649 | 0.1702 | 5.7 |
| 32 | 8.00 | 33.1 | 0.796 | 0.1961 | 7.4 |
| 33 | 8.63 | 32.4 | 0.643 | 0.1580 | 5.5 |
| 34 | 8.95 | 32.0 | 0.652 | 0.1706 | 5.2 |
| 35 | 9.54 | 31.3 | 0.407 | 0.2008 | 1.6 |
| 36 | 9.82 | 30.9 | 0.258 | 0.2060 | 0.6 |
| 37 | 10.74 | 29.8 | 0.645 | 0.3086 | 2.8 |
| 38 | 11.10 | 29.3 | 0.526 | 0.3082 | 1.8 |
| 39 | 12.18 | 27.8 | 0.842 | 0.3656 | 5.4 |
| 40 | 12.45 | 27.5 | 0.335 | 0.3702 | 0.6 |
| 41 | 12.84 | 26.9 | 0.286 | 0.4409 | 0.5 |
| 42 | 13.43 | 26.1 | 0.938 | 0.3981 | 4.6 |
| 43 | 15.86 | 22.7 | 0.608 | 0.4304 | 1.3 |
| 44 | 16.00 | 22.5 | 0.518 | 0.3398 | 1.7 |
| 45 | 16.45 | 21.9 | 1.094 | 0.3539 | 4.3 |
| 46 | 16.79 | 21.4 | 1.083 | 0.3954 | 3.9 |
| 47 | 17.26 | 20.8 | 0.889 | 0.3094 | 3.9 |
| 48 | 17.70 | 20.2 | 0.818 | 0.3171 | 2.6 |
| 49 | 18.20 | 19.5 | 0.684 | 0.2822 | 2.2 |
| 50 | 18.68 | 18.9 | 0.701 | 0.1889 | 2.8 |
| 51 | 22.85 | 13.8 | 0.301 | 0.3600 | 0.3 |
| 52 | 23.05 | 13.5 | 0.280 | 0.2444 | 0.3 |
| 53 | 23.42 | 13.1 | 0.284 | 0.2256 | 0.4 |
| 54 | 23.71 | 12.8 | 0.730 | 0.2525 | 1.8 |
| 55 | 24.14 | 12.4 | 0.418 | 0.2609 | 0.5 |
| 56 | 24.35 | 12.2 | 0.259 | 0.2126 | 0.2 |
| 57 | 25.88 | 10.7 | 0.895 | 0.3012 | 2.3 |
| 58 | 26.22 | 10.3 | 0.397 | 0.1998 | 0.5 |
| 59 | 27.00 | 9.7 | 0.199 | 0.2117 | 0.1 |
| 60 | 27.08 | 9.6 | 0.204 | 0.2383 | 0.1 |

The heat capacity comes to 1.74 MJ/(m³ K), and the last column to 0.371 W/(m K). The mean mode moves at 0.65 km/s and has a width of 0.20 THz, against a mean spacing between branches of 27.17/60 = 0.45 THz. Weighted by the particle conductivity, the median speed is 1.14 km/s, the median lifetime 1.2 ps and the median mean free path 1.3 nm.

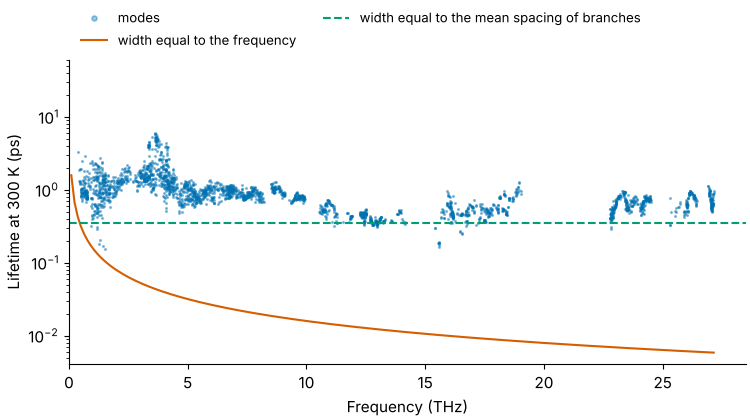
The lifetimes at 300 K of 2,500 modes of S5, picked at random from the mesh's distinct wave vectors. Modes below the dashed line overlap their neighbours, as do some above it where branches crowd. Below the solid line a mode would hardly oscillate, and none of those drawn lies there.

#### The conductivity

Conductivities are in W/(m K). x, y and z are the Cartesian axes in which the conventional cell's unit vectors are a = (0.002, 1.000, 0.001), b = (1.000, −0.001, −0.001), c = (−0.002, −0.286, −0.958).

| T (K) | xx | yy | zz | yz | xz | xy | Mean as particles | Mean between branches | Mean in total | Width ÷ frequency, capped at 100%, mean by heat capacity |
| --- | --- | --- | --- | --- | --- | --- | --- | --- | --- | --- |
| 50 | 1.293 | 0.767 | 1.277 | −0.018 | 0.048 | 0.004 | 1.076 | 0.036 | 1.112 | 1.8% |
| 100 | 1.039 | 0.629 | 1.079 | 0.015 | 0.027 | 0.005 | 0.820 | 0.096 | 0.916 | 2.5% |
| 150 | 0.881 | 0.535 | 0.919 | 0.020 | 0.018 | 0.003 | 0.631 | 0.147 | 0.778 | 3.3% |
| 200 | 0.794 | 0.482 | 0.824 | 0.019 | 0.014 | 0.003 | 0.511 | 0.189 | 0.700 | 4.0% |
| 300 | 0.701 | 0.433 | 0.731 | 0.019 | 0.010 | 0.002 | 0.371 | 0.251 | 0.622 | 5.3% |
| 400 | 0.649 | 0.415 | 0.690 | 0.020 | 0.008 | 0.002 | 0.291 | 0.294 | 0.585 | 6.7% |
| 500 | 0.616 | 0.408 | 0.669 | 0.020 | 0.007 | 0.001 | 0.239 | 0.325 | 0.564 | 8.1% |
| 600 | 0.595 | 0.406 | 0.656 | 0.020 | 0.006 | 0.001 | 0.202 | 0.350 | 0.553 | 9.4% |
| 750 | 0.576 | 0.409 | 0.646 | 0.019 | 0.005 | 0.001 | 0.164 | 0.380 | 0.544 | 11.5% |
| 900 | 0.567 | 0.416 | 0.641 | 0.018 | 0.004 | 0.001 | 0.138 | 0.403 | 0.541 | 13.5% |

At 300 K the principal values are 0.432, 0.698 and 0.735, and the terms between branches give 40% of the mean. From 300 to 600 K the mean goes as T to the power −0.17, where particles with a classical heat capacity would give −1. The value at 50 K hangs on few modes, and is the least sure.

With the heat capacity C, the mean conductivity gives the diffusivity κ/C, which sets how fast a change of temperature spreads, and the effusivity √(κC), which sets how much heat a surface takes up.

| T (K) | κ (W/(m K)) | C (MJ/(m³ K)) | Diffusivity (mm²/s) | Effusivity (W √s/(m² K)) |
| --- | --- | --- | --- | --- |
| 100 | 0.916 | 0.936 | 0.978 | 930 |
| 300 | 0.622 | 1.74 | 0.358 | 1040 |
| 600 | 0.553 | 2.09 | 0.265 | 1070 |

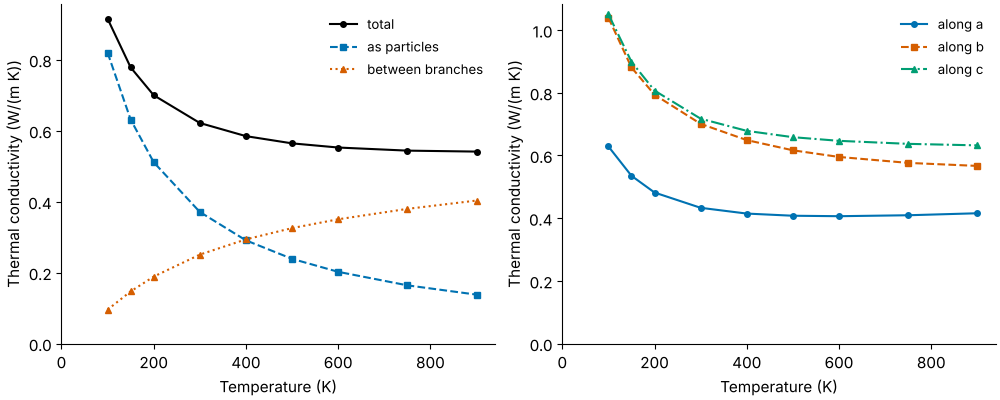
The lattice's thermal conductivity of S5, from the first run (on a mesh, with Lorentzian lines), as the mean over directions with its two parts (left), and in total along the conventional cell's axes (right).

#### Which phonons carry it

| Frequency (THz) | Particle conductivity at 300 K (mW/(m K)) |
| --- | --- |
| 0.00 to 1.36 | 56.3 |
| 1.36 to 2.72 | 92.9 |
| 2.72 to 4.08 | 66.9 |
| 4.08 to 5.43 | 33.9 |
| 5.43 to 6.79 | 34.5 |
| 6.79 to 8.15 | 28.3 |
| 8.15 to 9.51 | 11.8 |
| 9.51 to 10.87 | 3.8 |
| 10.87 to 12.23 | 6.1 |
| 12.23 to 13.58 | 5.1 |
| 13.58 to 14.94 | 2.2 |
| 14.94 to 16.30 | 4.1 |
| 16.30 to 17.66 | 12.0 |
| 17.66 to 19.02 | 6.6 |
| 19.02 to 20.38 | 0.0 |
| 20.38 to 21.73 | 0.0 |
| 21.73 to 23.09 | 0.4 |
| 23.09 to 24.45 | 3.1 |
| 24.45 to 25.81 | 1.3 |
| 25.81 to 27.17 | 1.7 |

| Mean free path up to (nm) | Share of the particle conductivity |
| --- | --- |
| 0.24 | 1.4% |
| 0.48 | 8.3% |
| 0.96 | 35.2% |
| 1.9 | 70.9% |
| 3.9 | 91.8% |
| 7.7 | 97.8% |

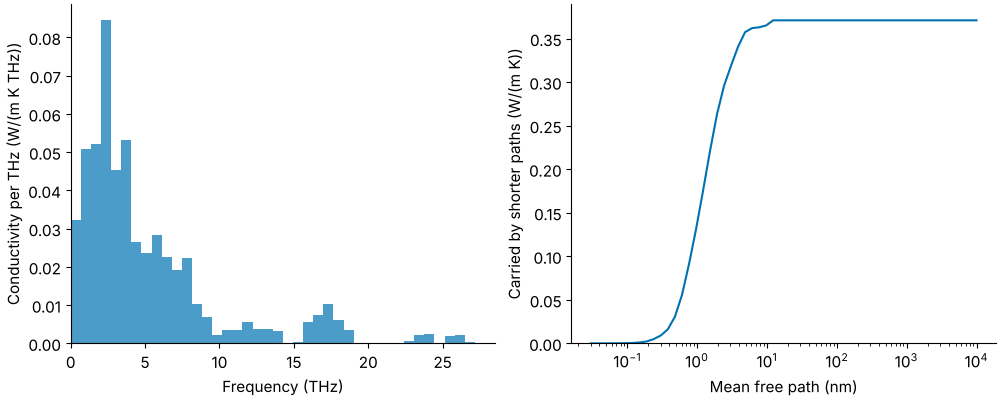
Which phonons of S5 carry the particle part of the conductivity at 300 K, by frequency (left) and accumulated over mean free path (right). Half of it comes from under 3.5 THz, and half from paths shorter than 1.3 nm.

Walls a distance L apart add a rate of about v/L to each mode. This is the mean conductivity with them, taking the terms between branches as unchanged, beside that of an isotopically pure crystal.

| T (K) | Large crystal | L = 10 nm | L = 30 nm | L = 100 nm | L = 1,000 nm | No isotopes |
| --- | --- | --- | --- | --- | --- | --- |
| 100 | 0.916 | 0.628 | 0.780 | 0.866 | 0.910 | 0.929 |
| 300 | 0.622 | 0.570 | 0.602 | 0.615 | 0.621 | 0.626 |
| 600 | 0.553 | 0.538 | 0.547 | 0.551 | 0.552 | 0.554 |

#### Convergence

At 300 K, as means over directions in W/(m K):

| Run | Wave vectors | Range of the constants (Å) | As particles | Between branches | Total |
| --- | --- | --- | --- | --- | --- |
| Main | 396 | 5.83 | 0.371 | 0.251 | 0.622 |
| Coarser mesh | 128 | 5.83 | 0.334 | 0.272 | 0.606 |
| Coarser mesh and shorter range | 128 | 4.78 | 0.552 | 0.241 | 0.793 |

The bar below also uses the test against r²SCAN+rVV10 that was made for the thermal expansion, in which the potential's harmonic forces were 0.97 times DFT's, and its anharmonic ones 0.96 times.

The runs' differences give an error bar on the mean at 300 K. Where the finer mesh gives more, what a mesh misses is taken to go as its spacing. The particle part goes as the harmonic constants to the power 3.5, over the square of the cubic ones, and the coherence roughly as the root of the harmonic ones. Scaling each set to match DFT's forces gives the last two rows.

| Source | Arithmetic | Change (W/(m K)) |
| --- | --- | --- |
| Mesh, carried on to an endless one | (0.622 − 0.606)/(∛(396/128) − 1) | 0.035 |
| Range of the constants | 0.793 − 0.606 | 0.187 |
| The potential against DFT, in the particle part | 0.371 × (0.96²/0.97^3.5 − 1) | 0.009 |
| The potential against DFT, in the coherence | 0.251 × (1/√0.97 − 1) | 0.004 |

The root of the sum of their squares is 0.191 W/(m K).

A finite mesh misses the longest sound waves, and relaxation times treat collisions that keep the crystal momentum as if they resisted the flow. Both tend to make the value too low, and leaving out four-phonon scattering and defects makes it too high.

### The polymorph's values

At 300 K the mean is 0.62 ± 0.19 W/(m K). That bar is the mean's alone, and covers the mesh and the range of the third-order constants, and the potential's difference from DFT. It doesn't cover the harmonic supercell's size, four-phonon scattering, the shift of frequencies with temperature or defects, which may matter more.

At 300 K S5 conducts 0.433, 0.701 and 0.717 W/(m K) along its conventional axes a, b and c. Half of its particle part comes from mean free paths under 1.3 nm, and grains of 30 nm would bring the mean down to 0.602 W/(m K).

A screw axis or glide plane pairs bands on the zone's faces. Where the mesh has points there, their heat can be counted as coherence, so that share may be too high and the particle part too low. The total is hardly affected, but the figures for grains and free paths rest on the particle part. In S5 a shorter range for the third-order constants changes the value by 31%, so it isn't converged in that range. As relaxed in the potential, S5 has only the symmetry P1 within the tolerance used, so tensors' entries that DFT's P2_1 forbids, and small differences between its equal sites, shouldn't be trusted. This potential isn't exactly invariant under rotation, so that need not be a real distortion. With the force constants interpolated between the supercell's own wave vectors, S5 has imaginary modes down to 0.09i THz, which are left out of any sum that meets them. At q = (−2/39, −1/39, 2/39) in the conventional cell's reciprocal axes, interpolation gives 0.09i THz, and a supercell that holds that wave vector gives 0.14 THz. So that mode is an artefact of the interpolation. No separate long-range electric term is added to the phonons, so the splitting of longitudinal from transverse optical modes is missing at Γ and rough near it. The values are for a perfect crystal, and assume that the phase survives at each temperature.



## Powder patterns and thermal motion of polymorph S5

DFT here is VASP in r²SCAN+rVV10.

The potential here is PET-MAD (pet-mad-s v1.6.0), an open one that learned r²SCAN and covers these elements. It has no spin–orbit coupling, and no bar covers that. Po is given a mass of 208.98, and the heat and damage of radioactive decay are left out.

A powder pattern is how a laboratory would recognise the phase. The lines' places follow from the cell by Bragg's law, λ = 2d sin θ, and their strengths from the structure factor F = Σ f·exp(−2π² g·U·g)·exp(2πi g·r), summed over the atoms. Here g is the reciprocal vector of length 1/d, r an atom's place, U its tensor of mean square displacements, and f its scattering strength. For X-rays f starts at the atomic number and falls with sin θ/λ, and for neutrons it's a fixed length, which doesn't grow with the atomic number. Both come from standard tables for neutral, natural atoms. The wavelength is set to λ = 1.5406 Å (copper Kα₁) throughout.

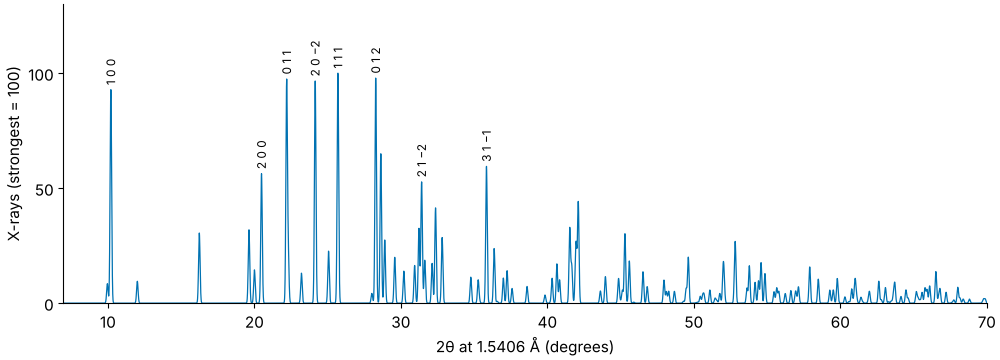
The calculated powder pattern of S5, for X-rays. Lines are given a full width of 0.12°, and some strong peaks are labelled, in the conventional cell of S5, by the reflection that adds the most at their top.

### Polymorph S5

DFT's static cell, in P2_1, has a = 9.107, b = 4.411 and c = 9.257 Å, with α = 90.0°, β = 107.3° and γ = 90.0°. The thermal strain comes from PET-MAD's phonons in twelve strained cells. To first order it is the elastic compliance times Σ E·γ/V, where E is a mode's energy with its zero-point part, γ its Grüneisen tensor and V the volume. At 300 K that gives −0.54%, 1.62% and 0.18% along a, b and c. The cell then has a = 9.058, b = 4.482 and c = 9.274 Å, with α = 90.0°, β = 107.0° and γ = 90.0°, which is 1.5% larger in volume. The fractional coordinates are left as DFT's.

#### Thermal motion

An atom of mass m has U = Σ E·e·e*/(m·ω²), averaged over the mesh's wave vectors and summed over the branches, where E is a mode's energy with its zero-point part and e the atom's part of its eigenvector. These come from PET-MAD's harmonic phonons, on a mesh of 14×8×8. A finite mesh misses a little of the longest waves' motion. At 300 K the distinct sites have the following, in Å², with B = 8π²U for the mean.

| Element and Wyckoff letter | x | y | z | Least U | Middle | Greatest | Mean U | B |
| --- | --- | --- | --- | --- | --- | --- | --- | --- |
| O a | 0.2441 | 0.3338 | 0.8372 | 0.0108 | 0.0150 | 0.0274 | 0.0177 | 1.40 |
| O a | 0.4648 | 0.8264 | 0.2424 | 0.0103 | 0.0137 | 0.0281 | 0.0174 | 1.37 |
| O a | 0.2792 | 0.7127 | 0.5800 | 0.0108 | 0.0142 | 0.0270 | 0.0173 | 1.37 |
| O a | 0.4082 | 0.2695 | 0.4315 | 0.0120 | 0.0151 | 0.0191 | 0.0154 | 1.22 |
| O a | 0.4607 | 0.8503 | 0.9232 | 0.0092 | 0.0098 | 0.0298 | 0.0163 | 1.28 |
| O a | 0.9509 | 0.6883 | 0.4297 | 0.0107 | 0.0115 | 0.0283 | 0.0168 | 1.33 |
| Ge a | 0.5519 | 0.0194 | 0.4128 | 0.0089 | 0.0102 | 0.0142 | 0.0111 | 0.87 |
| Ge a | 0.5652 | 0.7440 | 0.1103 | 0.0080 | 0.0099 | 0.0130 | 0.0103 | 0.81 |
| Po a | 0.0955 | 0.6139 | 0.6595 | 0.0097 | 0.0102 | 0.0130 | 0.0110 | 0.87 |
| Po a | 0.1112 | 0.9056 | 0.0682 | 0.0173 | 0.0229 | 0.0710 | 0.0371 | 2.93 |

| T (K) | Mean U of O | Mean U of Ge | Mean U of Po |
| --- | --- | --- | --- |
| 0 | 0.0040 | 0.0016 | 0.0017 |
| 100 | 0.0071 | 0.0040 | 0.0082 |
| 200 | 0.0118 | 0.0073 | 0.0161 |
| 300 | 0.0168 | 0.0107 | 0.0240 |
| 400 | 0.0220 | 0.0142 | 0.0320 |
| 600 | 0.0325 | 0.0211 | 0.0480 |
| 900 | 0.0484 | 0.0316 | 0.0719 |

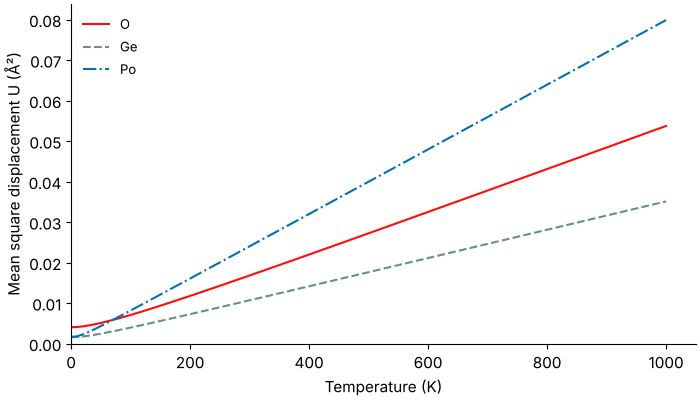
The harmonic mean square displacement along one direction in S5, averaged over directions and over each element's atoms. What remains at 0 K is zero-point motion.

#### The strongest X-ray line, worked through

For 1 1 1, d = 3.4632 Å, so 2θ = 25.70° and sin θ/λ = 0.1444 per Å. Each element's sum is over its atoms in the calculated cell of 20, and holds their phases and thermal factors.

| Element | f (electrons) | Sum, real part | Imaginary part |
| --- | --- | --- | --- |
| O | 6.57 | 0.506 | 0.012 |
| Ge | 27.72 | 0.335 | −1.702 |
| Po | 75.60 | −2.901 | −0.289 |

Adding f times each sum gives |F| = 217.9 electrons. The line's strength is |F|² times the number of equivalent reflections, 4, times the Lorentz and polarisation factor (1 + cos²2θ)/(sin²θ·cos θ) = 37.6.

#### Lines

From 2θ = 3.1° to 70°, 147 distinct reflections reach 1% of the strongest for X-rays. Reflections that overlap are listed apart.

| h k l | d (Å) | 2θ (°) | Equivalents | X-ray F (electrons) | X-ray strength (strongest = 100) |
| --- | --- | --- | --- | --- | --- |
| 0 0 1 | 8.8703 | 9.96 | 2 | 33.9 | 8.4 |
| 1 0 0 | 8.6638 | 10.20 | 2 | 115.1 | 92.8 |
| 1 0 −1 | 7.3640 | 12.01 | 2 | 43.4 | 9.5 |
| 1 0 1 | 5.4536 | 16.24 | 2 | 105.7 | 30.5 |
| 1 0 −2 | 4.5186 | 19.63 | 2 | 131.3 | 31.9 |
| 2 0 −1 | 4.4360 | 20.00 | 2 | 38.8 | 2.7 |
| 0 0 2 | 4.4351 | 20.00 | 2 | 81.5 | 11.8 |
| 2 0 0 | 4.3319 | 20.49 | 2 | 182.3 | 56.2 |
| 0 1 1 | 4.0008 | 22.20 | 4 | 182.3 | 95.1 |
| 1 1 0 | 3.9814 | 22.31 | 4 | 86.0 | 21.0 |
| 1 1 −1 | 3.8288 | 23.21 | 4 | 70.6 | 13.0 |
| 2 0 −2 | 3.6820 | 24.15 | 2 | 283.6 | 96.5 |
| 1 0 2 | 3.5502 | 25.06 | 2 | 142.7 | 22.6 |
| 1 1 1 | 3.4632 | 25.70 | 4 | 217.9 | 100.0 |
| 1 1 −2 | 3.1821 | 28.02 | 4 | 49.1 | 4.2 |
| 2 1 −1 | 3.1532 | 28.28 | 4 | 83.7 | 12.1 |
| 0 1 2 | 3.1529 | 28.28 | 4 | 223.3 | 85.8 |
| 2 1 0 | 3.1153 | 28.63 | 4 | 196.8 | 64.9 |
| 1 0 −3 | 3.0871 | 28.90 | 2 | 182.8 | 27.4 |
| 3 0 −1 | 3.0173 | 29.58 | 2 | 159.7 | 19.9 |
| 0 0 3 | 2.9568 | 30.20 | 2 | 136.4 | 13.9 |
| 3 0 0 | 2.8879 | 30.94 | 2 | 151.8 | 16.4 |
| 2 0 −3 | 2.8615 | 31.23 | 2 | 216.0 | 32.4 |
| 2 1 −2 | 2.8452 | 31.42 | 4 | 195.8 | 52.6 |
| 3 0 −2 | 2.8262 | 31.63 | 2 | 166.0 | 18.6 |
| 1 1 2 | 2.7833 | 32.13 | 4 | 114.9 | 17.3 |
| 2 1 1 | 2.7638 | 32.37 | 4 | 179.3 | 41.4 |
| 2 0 2 | 2.7268 | 32.82 | 2 | 213.6 | 28.5 |
| 1 0 3 | 2.5779 | 34.77 | 2 | 143.1 | 11.3 |
| 1 1 −3 | 2.5423 | 35.28 | 4 | 95.6 | 9.8 |
| 3 0 1 | 2.5368 | 35.35 | 2 | 47.3 | 1.2 |
| 3 1 −1 | 2.5033 | 35.84 | 4 | 240.1 | 59.4 |
| 0 1 3 | 2.4683 | 36.37 | 4 | 154.2 | 23.7 |
| 3 1 0 | 2.4280 | 36.99 | 4 | 106.5 | 10.9 |
| 2 1 −3 | 2.4119 | 37.25 | 4 | 122.0 | 14.1 |
| 3 1 −2 | 2.3908 | 37.59 | 4 | 82.9 | 6.4 |
| 2 1 2 | 2.3299 | 38.61 | 4 | 91.0 | 7.3 |
| 4 0 −1 | 2.2616 | 39.83 | 2 | 80.1 | 2.6 |
| 2 0 −4 | 2.2593 | 39.87 | 2 | 53.7 | 1.2 |
| 1 1 3 | 2.2349 | 40.32 | 4 | 116.5 | 10.8 |
| 4 0 −2 | 2.2180 | 40.64 | 2 | 105.9 | 4.4 |
| 0 0 4 | 2.2176 | 40.65 | 2 | 180.5 | 12.7 |
| 3 1 1 | 2.2081 | 40.84 | 4 | 114.5 | 10.1 |
| 0 2 1 | 2.1729 | 41.53 | 4 | 203.4 | 30.8 |
| 1 2 0 | 2.1698 | 41.59 | 4 | 68.3 | 3.5 |
| 4 0 0 | 2.1659 | 41.67 | 2 | 179.5 | 11.9 |
| 2 0 3 | 2.1656 | 41.67 | 2 | 93.7 | 3.2 |
| 3 1 −3 | 2.1530 | 41.93 | 4 | 145.1 | 15.3 |
| 3 0 2 | 2.1502 | 41.98 | 2 | 207.2 | 15.6 |
| 1 2 −1 | 2.1440 | 42.11 | 4 | 245.4 | 43.4 |
| 1 2 1 | 2.0731 | 43.62 | 4 | 86.3 | 5.0 |
| 1 1 −4 | 2.0580 | 43.96 | 4 | 131.5 | 11.3 |
| 4 1 −1 | 2.0194 | 44.85 | 4 | 111.1 | 7.7 |
| 2 1 −4 | 2.0174 | 44.89 | 4 | 79.5 | 4.0 |
| 1 2 −2 | 2.0077 | 45.12 | 4 | 94.3 | 5.5 |
| 2 2 −1 | 2.0005 | 45.30 | 4 | 193.7 | 23.0 |
| 0 2 2 | 2.0004 | 45.30 | 4 | 108.2 | 7.2 |
| 4 1 −2 | 1.9881 | 45.59 | 4 | 135.5 | 11.1 |
| 0 1 4 | 1.9878 | 45.60 | 4 | 107.4 | 7.0 |
| 4 1 0 | 1.9504 | 46.53 | 4 | 112.7 | 7.3 |
| 2 1 3 | 1.9502 | 46.53 | 4 | 104.8 | 6.3 |
| 3 1 2 | 1.9389 | 46.82 | 4 | 112.5 | 7.2 |
| 1 2 2 | 1.8953 | 47.96 | 4 | 136.3 | 10.0 |
| 2 2 1 | 1.8891 | 48.13 | 4 | 96.7 | 5.0 |
| 3 1 −4 | 1.8833 | 48.28 | 4 | 98.6 | 5.2 |
| 4 1 −3 | 1.8692 | 48.67 | 4 | 99.3 | 5.1 |
| 2 0 −5 | 1.8408 | 49.47 | 2 | 151.1 | 5.7 |
| 1 1 4 | 1.8357 | 49.62 | 4 | 199.8 | 19.9 |
| 4 1 1 | 1.8079 | 50.44 | 4 | 78.9 | 3.0 |
| 5 0 −1 | 1.8024 | 50.60 | 2 | 111.1 | 2.9 |
| 3 2 −1 | 1.7993 | 50.69 | 4 | 86.2 | 3.5 |
| 0 2 3 | 1.7862 | 51.09 | 4 | 110.8 | 5.7 |
| 2 0 4 | 1.7751 | 51.44 | 2 | 75.2 | 1.3 |
| 3 2 0 | 1.7708 | 51.57 | 4 | 48.7 | 1.1 |
| 2 2 −3 | 1.7644 | 51.77 | 4 | 96.6 | 4.2 |
| 3 0 −5 | 1.7574 | 51.99 | 2 | 208.1 | 9.7 |
| 3 2 −2 | 1.7561 | 52.03 | 4 | 125.4 | 7.0 |
| 4 0 2 | 1.7549 | 52.07 | 2 | 154.3 | 5.3 |
| 5 0 0 | 1.7328 | 52.79 | 2 | 204.6 | 9.0 |
| 2 2 2 | 1.7316 | 52.83 | 4 | 56.7 | 1.4 |
| 5 0 −3 | 1.7314 | 52.83 | 2 | 292.8 | 18.5 |
| 1 1 −5 | 1.7077 | 53.63 | 4 | 124.9 | 6.5 |
| 4 1 −4 | 1.7030 | 53.79 | 4 | 162.9 | 11.0 |
| 2 1 −5 | 1.7027 | 53.79 | 4 | 112.6 | 5.3 |
| 1 2 3 | 1.6915 | 54.18 | 4 | 148.9 | 9.0 |
| 3 1 3 | 1.6848 | 54.42 | 4 | 154.9 | 9.7 |
| 3 2 1 | 1.6798 | 54.59 | 4 | 209.4 | 17.6 |
| 5 1 −1 | 1.6724 | 54.85 | 4 | 161.7 | 10.4 |
| 5 1 −2 | 1.6720 | 54.87 | 4 | 80.4 | 2.6 |
| 3 2 −3 | 1.6551 | 55.47 | 4 | 113.4 | 5.0 |
| 2 1 4 | 1.6505 | 55.64 | 4 | 98.2 | 3.7 |
| 0 1 5 | 1.6497 | 55.67 | 4 | 92.2 | 3.3 |
| 1 0 5 | 1.6462 | 55.80 | 2 | 162.3 | 5.0 |
| 4 1 2 | 1.6343 | 56.24 | 4 | 104.1 | 4.1 |
| 4 0 −5 | 1.6242 | 56.62 | 2 | 172.3 | 5.5 |
| 5 1 0 | 1.6163 | 56.92 | 4 | 87.5 | 2.8 |
| 5 1 −3 | 1.6152 | 56.97 | 4 | 83.9 | 2.6 |
| 1 2 −4 | 1.6107 | 57.14 | 4 | 138.5 | 6.9 |
| 4 2 −1 | 1.5921 | 57.87 | 4 | 56.7 | 1.1 |
| 2 2 −4 | 1.5910 | 57.91 | 4 | 206.4 | 14.9 |
| 4 2 −2 | 1.5766 | 58.49 | 4 | 158.1 | 8.6 |
| 0 2 4 | 1.5765 | 58.50 | 4 | 73.9 | 1.9 |
| 2 2 3 | 1.5576 | 59.28 | 4 | 123.1 | 5.0 |
| 3 2 2 | 1.5518 | 59.52 | 4 | 129.2 | 5.5 |
| 4 0 3 | 1.5455 | 59.79 | 2 | 193.2 | 6.1 |
| 1 1 5 | 1.5454 | 59.80 | 4 | 118.4 | 4.6 |
| 1 0 −6 | 1.5334 | 60.31 | 2 | 130.4 | 2.7 |
| 3 2 −4 | 1.5228 | 60.78 | 4 | 140.5 | 6.2 |
| 5 1 1 | 1.5190 | 60.94 | 4 | 86.0 | 2.3 |
| 5 1 −4 | 1.5174 | 61.02 | 4 | 173.1 | 9.3 |
| 4 2 −3 | 1.5153 | 61.11 | 4 | 93.4 | 2.7 |
| 6 0 −2 | 1.5087 | 61.41 | 2 | 128.2 | 2.5 |
| 1 2 4 | 1.4973 | 61.92 | 4 | 65.2 | 1.3 |
| 2 0 5 | 1.4958 | 61.99 | 2 | 171.1 | 4.4 |
| 4 2 1 | 1.4822 | 62.63 | 4 | 180.0 | 9.5 |
| 6 0 −3 | 1.4787 | 62.79 | 2 | 96.1 | 1.3 |
| 0 3 1 | 1.4733 | 63.04 | 4 | 79.4 | 1.8 |
| 1 3 0 | 1.4724 | 63.09 | 4 | 132.6 | 5.1 |
| 4 1 3 | 1.4613 | 63.63 | 4 | 110.1 | 3.4 |
| 2 1 −6 | 1.4594 | 63.72 | 4 | 171.9 | 8.4 |
| 1 1 −6 | 1.4507 | 64.14 | 4 | 102.0 | 2.9 |
| 6 0 0 | 1.4440 | 64.48 | 2 | 203.8 | 5.7 |
| 1 3 1 | 1.4411 | 64.62 | 4 | 89.3 | 2.2 |
| 6 1 −2 | 1.4299 | 65.19 | 4 | 129.7 | 4.5 |
| 3 1 −6 | 1.4277 | 65.30 | 4 | 90.4 | 2.2 |
| 1 2 −5 | 1.4253 | 65.43 | 4 | 70.5 | 1.3 |
| 4 2 −4 | 1.4226 | 65.57 | 4 | 65.4 | 1.1 |
| 2 2 −5 | 1.4224 | 65.58 | 4 | 115.6 | 3.6 |
| 1 3 −2 | 1.4185 | 65.78 | 4 | 150.6 | 6.0 |
| 2 3 −1 | 1.4160 | 65.91 | 4 | 92.0 | 2.2 |
| 0 3 2 | 1.4160 | 65.91 | 4 | 116.5 | 3.6 |
| 2 3 0 | 1.4125 | 66.09 | 4 | 149.0 | 5.8 |
| 3 2 3 | 1.4120 | 66.12 | 4 | 77.5 | 1.6 |
| 5 2 −1 | 1.4047 | 66.51 | 4 | 136.7 | 4.8 |
| 5 2 −2 | 1.4044 | 66.53 | 4 | 156.1 | 6.3 |
| 6 1 −3 | 1.4043 | 66.53 | 4 | 82.9 | 1.8 |
| 0 1 6 | 1.4041 | 66.54 | 4 | 64.9 | 1.1 |
| 5 1 2 | 1.4010 | 66.71 | 4 | 101.7 | 2.7 |
| 5 1 −5 | 1.3992 | 66.81 | 4 | 151.4 | 5.9 |
| 2 2 4 | 1.3917 | 67.22 | 4 | 113.4 | 3.2 |
| 1 0 6 | 1.3916 | 67.22 | 2 | 94.6 | 1.1 |
| 4 2 2 | 1.3819 | 67.76 | 4 | 70.4 | 1.2 |
| 1 3 2 | 1.3772 | 68.02 | 4 | 166.7 | 6.9 |
| 6 1 0 | 1.3745 | 68.17 | 4 | 79.0 | 1.5 |
| 5 2 0 | 1.3710 | 68.37 | 4 | 64.1 | 1.0 |
| 3 0 5 | 1.3466 | 69.79 | 2 | 117.2 | 1.6 |
| 1 3 −3 | 1.3448 | 69.89 | 4 | 85.8 | 1.7 |

### Limits

Texture, absorption, anomalous scattering and diffuse scattering are left out. The thermal strain of S5 has less symmetry than DFT's P2_1, and is averaged over that group. The part left out reaches 0.27% in one direction, against 1.66% for the whole strain, and would split some lines if it were real. As relaxed in the potential, S5 has only the symmetry P1 within the tolerance used, so tensors' entries that DFT's P2_1 forbids, and small differences between its equal sites, shouldn't be trusted. This potential isn't exactly invariant under rotation, so that need not be a real distortion. With the force constants interpolated between the supercell's own wave vectors, S5 has imaginary modes down to 0.09i THz, which are left out of any sum that meets them. At q = (−2/39, −1/39, 2/39) in the conventional cell's reciprocal axes, interpolation gives 0.09i THz, and a supercell that holds that wave vector gives 0.14 THz. So that mode is an artefact of the interpolation. No separate long-range electric term is added to the phonons, so the splitting of longitudinal from transverse optical modes is missing at Γ and rough near it. No neutron scattering length is tabulated for Po in pymatgen, so there is no neutron pattern.

The expansion behind the warm cell proved to hang on the size of the strains used to find it, so that cell and its lines' angles are rough.
